# Simulated properties of TiRe6Si2O18, polymorph S8

The nominal charges in TiRe6Si2O18 are Ti +4, Re +4, Si +4 and O -2. A structure search gave the polymorphs and their orderings their names. “The learned potential” is the interatomic potential of that search. These logs supplement a report on the compound, whose other calculations supply the inputs that aren't derived here.

S8, an ordered state, as relaxed in r²SCAN+rVV10 with no U, in fractional coordinates:
P63/mcm; a 4.602, b 4.602, c 28.136, α 90.0, β 90.0, γ 120.0
Ti 2a 0.000 0.000 0.750
Si 4e 0.000 0.000 0.580
Re 4d 0.333 0.667 0.500
Re 8h 0.333 0.667 0.340
O 12k 0.678 0.678 0.705
O 12k 0.309 0.000 0.383
O 12k 0.311 0.000 0.544
Ti has 6 O at 1.95 Å; Si has 6 O at 1.76 Å; Re has 6 O at 2.00–2.01 Å; Re–Re contacts of 2.66 Å.
By those neighbours, no two Ti share an anion; no two Si share an anion; the Re polyhedra share edges with one another and form sheets. All the bonds between cations and anions together form a three-dimensional network.

A calculation below may use another cell or other axes, or relax the structure again.

## Thermal expansion and heat capacity of polymorph S8

The phonons here are calculated in the learned interatomic potential that was used for the structure search.

A harmonic crystal doesn't expand. A real one does because its frequencies change with strain, so that straining it can lower the phonons' free energy at the cost of some elastic energy. Two routes are taken. The first expands to first order about the static structure, which gives every direction. The second finds the least of the free energy over several volumes, which also gives the bulk modulus against temperature, but it keeps the static shape of the cell at each volume. Neither includes the change of frequency that the phonons' own amplitudes bring.

### Polymorph S8

The structure (P6_3/mcm, 54 atoms) was taken from DFT and relaxed again in the learned potential, since phonons need a structure at rest in the forces that are used. Its volume went from 9.554 to 9.496 Å³ per atom, a change of −0.6%, and the furthest that an atom moved within the cell was 0.005 Å. The conventional cell is then a = 4.605, b = 4.605 and c = 27.923 Å, with α = 90.0°, β = 90.0° and γ = 120.0°.

The force constants come from moving each of the 54 atoms of the primitive cell by ±0.02 Å along three axes, in a supercell of 3456 atoms whose shortest repeat is 33.2 Å. On a mesh of 12×12×2 wave vectors, which avoids Γ, the frequencies reach 28.16 THz and average 14.19 THz. The lowest is 0.54 THz, so none is imaginary.

The mesh's modes are spread as follows, per atom of the crystal. Each mode is divided among the elements by their shares of its kinetic energy.

| Frequency (THz) | All | O | Si | Ti | Re |
| --- | --- | --- | --- | --- | --- |
| 0.00 to 0.94 | 0.0010 | 0.0002 | 0.0000 | 0.0000 | 0.0008 |
| 0.94 to 1.88 | 0.0064 | 0.0012 | 0.0002 | 0.0002 | 0.0048 |
| 1.88 to 2.82 | 0.0237 | 0.0042 | 0.0007 | 0.0006 | 0.0181 |
| 2.82 to 3.75 | 0.0489 | 0.0080 | 0.0010 | 0.0012 | 0.0386 |
| 3.75 to 4.69 | 0.1296 | 0.0186 | 0.0018 | 0.0022 | 0.1071 |
| 4.69 to 5.63 | 0.1506 | 0.0185 | 0.0014 | 0.0027 | 0.1280 |
| 5.63 to 6.57 | 0.1557 | 0.0125 | 0.0019 | 0.0038 | 0.1375 |
| 6.57 to 7.51 | 0.1497 | 0.0153 | 0.0027 | 0.0037 | 0.1281 |
| 7.51 to 8.45 | 0.0319 | 0.0250 | 0.0006 | 0.0004 | 0.0059 |
| 8.45 to 9.39 | 0.1181 | 0.0736 | 0.0035 | 0.0284 | 0.0125 |
| 9.39 to 10.33 | 0.1487 | 0.1017 | 0.0110 | 0.0207 | 0.0153 |
| 10.33 to 11.26 | 0.1851 | 0.1456 | 0.0132 | 0.0141 | 0.0122 |
| 11.26 to 12.20 | 0.1043 | 0.0763 | 0.0020 | 0.0197 | 0.0062 |
| 12.20 to 13.14 | 0.0819 | 0.0675 | 0.0022 | 0.0073 | 0.0048 |
| 13.14 to 14.08 | 0.0619 | 0.0543 | 0.0055 | 0.0008 | 0.0013 |
| 14.08 to 15.02 | 0.1939 | 0.1160 | 0.0691 | 0.0003 | 0.0086 |
| 15.02 to 15.96 | 0.2910 | 0.2306 | 0.0464 | 0.0003 | 0.0137 |
| 15.96 to 16.90 | 0.0547 | 0.0476 | 0.0036 | 0.0019 | 0.0016 |
| 16.90 to 17.83 | 0.1001 | 0.0961 | 0.0008 | 0.0006 | 0.0025 |
| 17.83 to 18.77 | 0.1854 | 0.1429 | 0.0396 | 0.0000 | 0.0029 |
| 18.77 to 19.71 | 0.1109 | 0.1052 | 0.0036 | 0.0000 | 0.0020 |
| 19.71 to 20.65 | 0.0741 | 0.0703 | 0.0010 | 0.0000 | 0.0028 |
| 20.65 to 21.59 | 0.0995 | 0.0951 | 0.0002 | 0.0006 | 0.0037 |
| 21.59 to 22.53 | 0.0934 | 0.0900 | 0.0002 | 0.0008 | 0.0023 |
| 22.53 to 23.47 | 0.0648 | 0.0634 | 0.0001 | 0.0004 | 0.0009 |
| 23.47 to 24.41 | 0.0481 | 0.0455 | 0.0018 | 0.0000 | 0.0008 |
| 24.41 to 25.34 | 0.1633 | 0.1551 | 0.0060 | 0.0002 | 0.0020 |
| 25.34 to 26.28 | 0.0473 | 0.0450 | 0.0017 | 0.0000 | 0.0005 |
| 26.28 to 27.22 | 0.0021 | 0.0018 | 0.0002 | 0.0000 | 0.0000 |
| 27.22 to 28.16 | 0.0741 | 0.0728 | 0.0001 | 0.0000 | 0.0012 |

#### Heat capacity and entropy

With x = hν/kT, a mode adds k·x²eˣ/(eˣ − 1)² to the heat capacity, k[x/(eˣ − 1) − ln(1 − e⁻ˣ)] to the entropy, and hν/2 + kT ln(1 − e⁻ˣ) to the free energy. These are averaged over the mesh, and given per atom. The mean square frequency is 245.53 THz², which corresponds to a Debye temperature of (h/k)·√(5⟨ν²⟩/3) = 971 K.

| T (K) | Free energy (meV) | Energy (meV) | Entropy (k) | Cv (k) | Cv (J/(g K)) |
| --- | --- | --- | --- | --- | --- |
| 0 | 88.01 | 88.01 | 0.0000 | 0.0000 | 0.0000 |
| 30 | 88.01 | 88.03 | 0.0093 | 0.0306 | 0.0045 |
| 40 | 87.99 | 88.07 | 0.0237 | 0.0751 | 0.0112 |
| 50 | 87.96 | 88.16 | 0.0468 | 0.1372 | 0.0204 |
| 75 | 87.77 | 88.66 | 0.1378 | 0.3305 | 0.0492 |
| 100 | 87.34 | 89.60 | 0.2620 | 0.5450 | 0.0811 |
| 125 | 86.63 | 91.01 | 0.4073 | 0.7660 | 0.1139 |
| 150 | 85.58 | 92.90 | 0.5664 | 0.9846 | 0.1465 |
| 200 | 82.41 | 98.03 | 0.9060 | 1.3852 | 0.2060 |
| 250 | 77.76 | 104.73 | 1.2519 | 1.7142 | 0.2550 |
| 300 | 71.64 | 112.70 | 1.5881 | 1.9709 | 0.2932 |
| 350 | 64.10 | 121.63 | 1.9074 | 2.1675 | 0.3224 |
| 400 | 55.23 | 131.31 | 2.2071 | 2.3180 | 0.3448 |
| 450 | 45.11 | 141.56 | 2.4871 | 2.4340 | 0.3620 |
| 500 | 33.83 | 152.25 | 2.7484 | 2.5244 | 0.3755 |
| 600 | 8.06 | 174.59 | 3.2209 | 2.6528 | 0.3946 |
| 700 | −21.52 | 197.84 | 3.6365 | 2.7368 | 0.4071 |
| 800 | −54.48 | 221.69 | 4.0060 | 2.7943 | 0.4156 |
| 900 | −90.45 | 245.95 | 4.3376 | 2.8351 | 0.4217 |
| 1000 | −129.15 | 270.52 | 4.6379 | 2.8650 | 0.4261 |

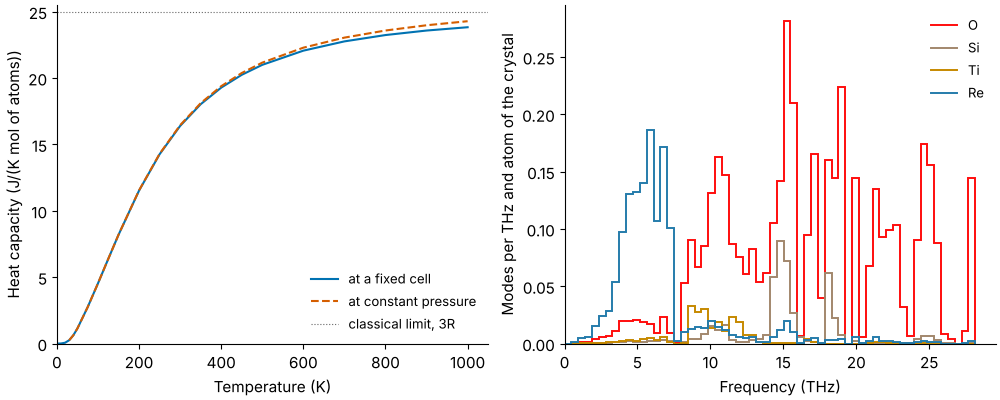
The lattice's heat capacity in S8 (left), and the density of the phonons from which it comes, divided among the elements by their shares of each mode's kinetic energy (right).

#### Stiffness

The cell was strained by ±0.6% in each of the six Voigt directions, with shears as engineering strains, and its atoms were relaxed each time. x, y and z are the Cartesian axes in which the conventional cell's unit vectors are a = (1.000, 0.000, 0.000), b = (−0.500, 0.866, 0.000), c = (0.000, 0.000, 1.000). Stresses are in GPa, and positive in tension.

| Strain | xx | yy | zz | yz | xz | xy | Energy (meV/atom) | Largest shift (Å) |
| --- | --- | --- | --- | --- | --- | --- | --- | --- |
| +xx | 3.069 | 1.119 | 1.302 | 0.000 | 0.000 | 0.000 | 0.552 | 0.011 |
| −xx | −3.185 | −1.167 | −1.340 | 0.000 | 0.000 | 0.000 | 0.566 | 0.011 |
| +yy | 1.131 | 3.058 | 1.302 | 0.000 | 0.000 | 0.000 | 0.550 | 0.010 |
| −yy | −1.156 | −3.195 | −1.340 | 0.000 | 0.000 | 0.000 | 0.567 | 0.010 |
| +zz | 1.287 | 1.287 | 3.189 | 0.000 | 0.000 | 0.000 | 0.572 | 0.002 |
| −zz | −1.354 | −1.354 | −3.276 | 0.000 | 0.000 | 0.000 | 0.583 | 0.002 |
| +yz | −0.012 | −0.009 | −0.008 | 0.914 | 0.000 | 0.000 | 0.165 | 0.020 |
| −yz | −0.012 | −0.009 | −0.008 | −0.914 | 0.000 | 0.000 | 0.165 | 0.020 |
| +xz | −0.010 | −0.013 | −0.009 | 0.000 | 0.914 | 0.000 | 0.162 | 0.019 |
| −xz | −0.010 | −0.013 | −0.009 | 0.000 | −0.914 | 0.000 | 0.162 | 0.019 |
| +xy | −0.016 | −0.004 | 0.002 | 0.000 | 0.000 | 0.992 | 0.179 | 0.010 |
| −xy | −0.016 | −0.004 | 0.002 | 0.000 | 0.000 | −0.992 | 0.179 | 0.010 |

Each column of the stiffness is the difference between two such stresses over 0.012. So C₁₁ = (3.069 − (−3.185))/0.012 = 521.2 GPa. Making the matrix symmetric and giving it the relaxed structure's symmetry changes no entry by more than 0.1 GPa.

| C (GPa) | xx | yy | zz | yz | xz | xy |
| --- | --- | --- | --- | --- | --- | --- |
| xx | 521.1 | 190.5 | 220.1 | 0.0 | 0.0 | 0.0 |
| yy | 190.5 | 521.1 | 220.1 | 0.0 | 0.0 | 0.0 |
| zz | 220.1 | 220.1 | 538.7 | 0.0 | 0.0 | 0.0 |
| yz | 0.0 | 0.0 | 0.0 | 152.3 | 0.0 | 0.0 |
| xz | 0.0 | 0.0 | 0.0 | 0.0 | 152.3 | 0.0 |
| xy | 0.0 | 0.0 | 0.0 | 0.0 | 0.0 | 165.3 |

Its least eigenvalue is 152.3 GPa, so it resists every strain. Its inverse is the compliance S, and one over the sum of S's upper left nine entries is the static bulk modulus under even pressure, 315.3 GPa.

#### Grüneisen parameters

The force constants were calculated again in each of the twelve strained cells. A mode with eigenvector e and angular frequency ω then has γᵢ = −⟨e|∂D/∂εᵢ|e⟩/(2ω²) = −∂ln ω/∂εᵢ, where D is the dynamical matrix, and its volume parameter is the mean of γ along x, y and z. The optical modes at Γ are these. Each tensor is given the relaxed structure's symmetry, since a supercell can have less. Modes within 0.005 THz share their mean. No separate long-range electric term is added to the phonons, so the splitting of longitudinal from transverse optical modes is missing at Γ and rough near it.

| Mode | THz | Mostly | γ xx | γ yy | γ zz | γ volume |
| --- | --- | --- | --- | --- | --- | --- |
| 4 | 1.11 | Re 76% | 2.03 | 2.03 | 0.93 | 1.66 |
| 5 | 1.12 | Re 76% | 2.03 | 2.03 | 0.93 | 1.66 |
| 6 | 1.88 | Re 76% | 1.11 | 1.11 | 2.49 | 1.57 |
| 7 | 1.88 | Re 76% | 1.11 | 1.11 | 2.49 | 1.57 |
| 8 | 2.47 | Re 80% | 1.33 | 1.33 | 1.87 | 1.51 |
| 9 | 2.47 | Re 80% | 1.33 | 1.33 | 1.87 | 1.51 |
| 10 | 2.55 | Re 77% | 1.45 | 1.45 | 2.58 | 1.83 |
| 11 | 2.63 | Re 76% | 1.24 | 1.24 | 2.02 | 1.50 |
| 12 | 3.37 | Re 83% | 1.09 | 1.09 | 2.45 | 1.54 |
| 13 | 3.37 | Re 83% | 1.09 | 1.09 | 2.45 | 1.54 |
| 14 | 3.59 | Re 86% | 1.10 | 1.10 | 2.29 | 1.49 |
| 15 | 3.59 | Re 86% | 1.10 | 1.10 | 2.29 | 1.49 |
| 16 | 4.62 | Re 84% | 1.40 | 1.40 | 2.39 | 1.73 |
| 17 | 4.78 | Re 83% | 1.22 | 1.22 | 1.91 | 1.45 |
| 18 | 5.61 | Re 90% | 1.31 | 1.31 | 2.14 | 1.59 |
| 19 | 5.85 | Re 96% | 0.72 | 0.72 | 0.20 | 0.55 |
| 20 | 5.89 | Re 96% | 0.77 | 0.77 | 0.30 | 0.62 |
| 21 | 5.95 | Re 96% | 0.74 | 0.74 | 0.26 | 0.58 |
| 22 | 6.00 | Re 96% | 0.81 | 0.81 | 0.39 | 0.67 |
| 23 | 6.27 | Re 97% | 0.86 | 0.86 | 0.63 | 0.78 |
| 24 | 6.29 | Re 97% | 0.88 | 0.88 | 0.66 | 0.81 |
| 25 | 6.92 | Re 64% | 0.93 | 0.93 | −0.67 | 0.40 |
| 26 | 6.92 | Re 64% | 0.93 | 0.93 | −0.67 | 0.40 |
| 27 | 6.92 | Re 65% | 0.93 | 0.93 | −0.67 | 0.40 |
| 28 | 6.92 | Re 65% | 0.93 | 0.93 | −0.67 | 0.40 |
| 29 | 7.15 | Re 90% | 2.15 | 2.15 | −0.04 | 1.42 |
| 30 | 7.15 | Re 90% | 2.15 | 2.15 | −0.04 | 1.42 |
| 31 | 7.16 | Re 90% | 2.13 | 2.13 | −0.03 | 1.41 |
| 32 | 7.16 | Re 90% | 2.13 | 2.13 | −0.03 | 1.41 |
| 33 | 7.49 | Re 90% | 1.92 | 1.92 | 0.17 | 1.34 |
| 34 | 7.49 | Re 90% | 1.92 | 1.92 | 0.17 | 1.34 |
| 35 | 7.50 | Re 90% | 1.92 | 1.92 | 0.17 | 1.34 |
| 36 | 7.50 | Re 90% | 1.92 | 1.92 | 0.17 | 1.34 |
| 37 | 8.09 | O 66% | 0.33 | 0.33 | −0.20 | 0.15 |
| 38 | 8.09 | O 66% | 0.33 | 0.33 | −0.20 | 0.15 |
| 39 | 8.19 | O 66% | 0.24 | 0.24 | −0.11 | 0.12 |
| 40 | 8.19 | O 66% | 0.24 | 0.24 | −0.11 | 0.12 |
| 41 | 8.41 | O 65% | 0.25 | 0.25 | 0.86 | 0.45 |
| 42 | 8.41 | O 65% | 0.25 | 0.25 | 0.86 | 0.45 |
| 43 | 8.66 | O 49% | 0.52 | 0.52 | 1.47 | 0.84 |
| 44 | 8.66 | O 49% | 0.52 | 0.52 | 1.47 | 0.84 |
| 45 | 9.15 | O 81% | −0.19 | −0.19 | 0.49 | 0.04 |
| 46 | 9.15 | O 81% | −0.19 | −0.19 | 0.49 | 0.04 |
| 47 | 9.41 | O 47% | 0.57 | 0.57 | 1.43 | 0.85 |
| 48 | 9.41 | O 47% | 0.57 | 0.57 | 1.43 | 0.85 |
| 49 | 9.85 | O 80% | −0.26 | −0.26 | 0.85 | 0.11 |
| 50 | 9.85 | O 80% | −0.26 | −0.26 | 0.85 | 0.11 |
| 51 | 9.96 | O 56% | 0.32 | 0.32 | 1.31 | 0.65 |
| 52 | 9.96 | O 56% | 0.32 | 0.32 | 1.31 | 0.65 |
| 53 | 10.84 | O 49% | 1.17 | 1.17 | 0.58 | 0.97 |
| 54 | 10.96 | O 76% | 0.76 | 0.76 | 1.26 | 0.92 |
| 55 | 10.96 | O 76% | 0.76 | 0.76 | 1.26 | 0.92 |
| 56 | 11.00 | O 91% | 0.40 | 0.40 | 1.04 | 0.61 |
| 57 | 11.00 | O 91% | 0.40 | 0.40 | 1.04 | 0.61 |
| 58 | 11.27 | O 72% | 0.49 | 0.49 | 1.69 | 0.89 |
| 59 | 11.27 | O 72% | 0.49 | 0.49 | 1.69 | 0.89 |
| 60 | 11.35 | O 77% | 0.51 | 0.51 | 1.10 | 0.70 |
| 61 | 11.35 | O 72% | 0.51 | 0.51 | 1.10 | 0.70 |
| 62 | 11.35 | O 67% | 0.51 | 0.51 | 1.10 | 0.70 |
| 63 | 11.39 | O 93% | 0.09 | 0.09 | 1.20 | 0.46 |
| 64 | 11.39 | O 93% | 0.09 | 0.09 | 1.20 | 0.46 |
| 65 | 11.44 | O 93% | 0.04 | 0.04 | 1.32 | 0.47 |
| 66 | 11.44 | O 93% | 0.04 | 0.04 | 1.32 | 0.47 |
| 67 | 12.21 | O 59% | 1.38 | 1.38 | 0.91 | 1.23 |
| 68 | 12.27 | O 63% | 1.34 | 1.34 | 0.77 | 1.15 |
| 69 | 13.24 | O 90% | 0.81 | 0.81 | −0.06 | 0.52 |
| 70 | 13.27 | O 84% | 0.96 | 0.96 | 0.53 | 0.82 |
| 71 | 13.50 | O 73% | 1.05 | 1.05 | 0.24 | 0.78 |
| 72 | 13.50 | O 67% | 1.20 | 1.20 | 0.85 | 1.08 |
| 73 | 13.94 | O 96% | 0.90 | 0.90 | 0.69 | 0.83 |
| 74 | 13.99 | O 97% | 0.84 | 0.84 | 0.70 | 0.79 |
| 75 | 14.13 | Si 55% | 1.29 | 1.29 | 1.66 | 1.41 |
| 76 | 14.13 | Si 54% | 1.29 | 1.29 | 1.66 | 1.41 |
| 77 | 14.13 | Si 51% | 1.29 | 1.29 | 1.66 | 1.41 |
| 78 | 14.14 | Si 51% | 1.29 | 1.29 | 1.66 | 1.41 |
| 79 | 14.14 | Si 56% | 1.29 | 1.29 | 1.64 | 1.41 |
| 80 | 14.14 | Si 56% | 1.29 | 1.29 | 1.64 | 1.41 |
| 81 | 14.15 | Si 52% | 1.29 | 1.29 | 1.64 | 1.41 |
| 82 | 14.15 | Si 52% | 1.29 | 1.29 | 1.64 | 1.41 |
| 83 | 15.14 | O 69% | 1.23 | 1.23 | 0.84 | 1.10 |
| 84 | 15.28 | O 90% | 1.36 | 1.36 | 1.07 | 1.27 |
| 85 | 15.29 | O 90% | 1.36 | 1.36 | 1.07 | 1.27 |
| 86 | 15.29 | O 90% | 1.36 | 1.36 | 1.07 | 1.27 |
| 87 | 15.29 | O 90% | 1.36 | 1.36 | 1.07 | 1.27 |
| 88 | 15.38 | O 87% | 1.02 | 1.02 | 0.59 | 0.88 |
| 89 | 15.39 | O 96% | 1.59 | 1.59 | 0.80 | 1.33 |
| 90 | 15.43 | O 96% | 1.59 | 1.59 | 0.80 | 1.33 |
| 91 | 15.45 | O 97% | 1.55 | 1.55 | 0.78 | 1.29 |
| 92 | 15.49 | O 97% | 1.53 | 1.53 | 0.76 | 1.27 |
| 93 | 15.71 | O 99% | 1.57 | 1.57 | 0.66 | 1.27 |
| 94 | 15.73 | O 100% | 1.54 | 1.54 | 0.67 | 1.25 |
| 95 | 15.76 | O 98% | 1.57 | 1.57 | 0.55 | 1.23 |
| 96 | 15.77 | O 99% | 1.56 | 1.56 | 0.56 | 1.23 |
| 97 | 15.85 | O 95% | 1.04 | 1.04 | 0.90 | 1.00 |
| 98 | 15.86 | Si 57% | 1.04 | 1.04 | 0.90 | 1.00 |
| 99 | 15.94 | O 91% | 0.96 | 0.96 | 0.68 | 0.86 |
| 100 | 16.06 | Si 76% | 1.37 | 1.37 | 1.17 | 1.30 |
| 101 | 16.45 | O 91% | 1.23 | 1.23 | 1.02 | 1.16 |
| 102 | 16.45 | O 91% | 1.23 | 1.23 | 1.02 | 1.16 |
| 103 | 16.47 | O 92% | 1.23 | 1.23 | 1.01 | 1.16 |
| 104 | 16.47 | O 92% | 1.23 | 1.23 | 1.01 | 1.16 |
| 105 | 16.55 | Si 69% | 0.94 | 0.94 | 0.73 | 0.87 |
| 106 | 16.59 | Si 65% | 0.92 | 0.92 | 0.78 | 0.87 |
| 107 | 17.39 | O 98% | 1.37 | 1.37 | 1.29 | 1.34 |
| 108 | 17.39 | O 98% | 1.37 | 1.37 | 1.29 | 1.34 |
| 109 | 17.41 | O 100% | 1.31 | 1.31 | 1.25 | 1.29 |
| 110 | 17.41 | O 100% | 1.31 | 1.31 | 1.25 | 1.29 |
| 111 | 17.96 | O 73% | 1.17 | 1.17 | 1.37 | 1.23 |
| 112 | 17.96 | O 73% | 1.17 | 1.17 | 1.37 | 1.23 |
| 113 | 18.01 | O 74% | 1.14 | 1.14 | 1.33 | 1.20 |
| 114 | 18.01 | O 74% | 1.14 | 1.14 | 1.33 | 1.20 |
| 115 | 18.38 | O 79% | 1.21 | 1.21 | 1.35 | 1.26 |
| 116 | 18.38 | O 79% | 1.21 | 1.21 | 1.35 | 1.26 |
| 117 | 18.40 | O 80% | 1.19 | 1.19 | 1.34 | 1.24 |
| 118 | 18.41 | O 80% | 1.19 | 1.19 | 1.34 | 1.24 |
| 119 | 18.82 | O 96% | 1.15 | 1.15 | 1.16 | 1.15 |
| 120 | 18.82 | O 96% | 1.15 | 1.15 | 1.16 | 1.15 |
| 121 | 18.82 | O 96% | 1.15 | 1.15 | 1.16 | 1.15 |
| 122 | 18.83 | O 96% | 1.15 | 1.15 | 1.16 | 1.15 |
| 123 | 19.06 | O 96% | 1.24 | 1.24 | 1.22 | 1.23 |
| 124 | 19.06 | O 96% | 1.24 | 1.24 | 1.22 | 1.23 |
| 125 | 19.11 | O 95% | 1.17 | 1.17 | 1.13 | 1.16 |
| 126 | 19.11 | O 96% | 1.17 | 1.17 | 1.13 | 1.16 |
| 127 | 19.80 | O 99% | 1.96 | 1.96 | 2.32 | 2.08 |
| 128 | 19.80 | O 99% | 1.96 | 1.96 | 2.32 | 2.08 |
| 129 | 19.83 | O 99% | 1.90 | 1.90 | 2.24 | 2.02 |
| 130 | 19.83 | O 99% | 1.90 | 1.90 | 2.24 | 2.02 |
| 131 | 21.44 | O 99% | 1.85 | 1.85 | 2.56 | 2.09 |
| 132 | 21.44 | O 99% | 1.85 | 1.85 | 2.56 | 2.09 |
| 133 | 21.62 | O 97% | 1.83 | 1.83 | 2.77 | 2.14 |
| 134 | 21.62 | O 97% | 1.83 | 1.83 | 2.77 | 2.14 |
| 135 | 21.63 | O 92% | 1.89 | 1.89 | 1.95 | 1.91 |
| 136 | 21.65 | O 99% | 1.86 | 1.86 | 2.28 | 2.00 |
| 137 | 21.65 | O 99% | 1.86 | 1.86 | 2.28 | 2.00 |
| 138 | 21.99 | O 96% | 1.80 | 1.80 | 2.67 | 2.09 |
| 139 | 21.99 | O 96% | 1.80 | 1.80 | 2.67 | 2.09 |
| 140 | 22.07 | O 98% | 1.84 | 1.84 | 2.19 | 1.96 |
| 141 | 22.07 | O 98% | 1.84 | 1.84 | 2.19 | 1.96 |
| 142 | 22.23 | O 97% | 1.82 | 1.82 | 2.38 | 2.01 |
| 143 | 22.23 | O 97% | 1.82 | 1.82 | 2.38 | 2.01 |
| 144 | 22.59 | O 91% | 2.06 | 2.06 | 1.88 | 2.00 |
| 145 | 24.36 | O 96% | 1.74 | 1.74 | 2.38 | 1.96 |
| 146 | 24.36 | O 96% | 1.74 | 1.74 | 2.38 | 1.96 |
| 147 | 24.37 | O 96% | 1.75 | 1.75 | 2.38 | 1.96 |
| 148 | 24.37 | O 96% | 1.75 | 1.75 | 2.38 | 1.96 |
| 149 | 24.55 | O 95% | 1.79 | 1.79 | 2.36 | 1.98 |
| 150 | 24.55 | O 95% | 1.79 | 1.79 | 2.36 | 1.98 |
| 151 | 24.56 | O 95% | 1.79 | 1.79 | 2.37 | 1.98 |
| 152 | 24.56 | O 95% | 1.79 | 1.79 | 2.37 | 1.98 |
| 153 | 24.66 | O 89% | 1.91 | 1.91 | 1.92 | 1.91 |
| 154 | 25.34 | O 89% | 1.89 | 1.89 | 1.99 | 1.92 |
| 155 | 25.34 | O 95% | 1.89 | 1.89 | 1.99 | 1.92 |
| 156 | 25.62 | O 95% | 1.80 | 1.80 | 2.17 | 1.92 |
| 157 | 26.75 | O 87% | 1.85 | 1.85 | 1.79 | 1.83 |
| 158 | 26.81 | O 87% | 1.84 | 1.84 | 1.77 | 1.82 |
| 159 | 28.00 | O 96% | 1.41 | 1.41 | 1.66 | 1.50 |
| 160 | 28.01 | O 96% | 1.41 | 1.41 | 1.66 | 1.50 |
| 161 | 28.16 | O 99% | 1.41 | 1.41 | 1.66 | 1.50 |
| 162 | 28.17 | O 99% | 1.43 | 1.43 | 1.66 | 1.50 |

Over the whole mesh, with the branches numbered by frequency at each wave vector:

| Branch | Range (THz) | Mean γ | Its standard deviation | Heat capacity at 300 K (k) | Mostly |
| --- | --- | --- | --- | --- | --- |
| 1 | 0.54 to 4.25 | 0.56 | 0.43 | 0.976 | Re 75% |
| 2 | 0.56 to 4.35 | 0.62 | 0.45 | 0.976 | Re 76% |
| 3 | 1.00 to 4.50 | 0.69 | 0.33 | 0.973 | Re 79% |
| 4 | 1.07 to 4.56 | 0.71 | 0.32 | 0.972 | Re 80% |
| 5 | 1.10 to 4.57 | 0.69 | 0.24 | 0.970 | Re 82% |
| 6 | 1.85 to 4.59 | 0.74 | 0.34 | 0.969 | Re 83% |
| 7 | 2.04 to 4.63 | 0.80 | 0.28 | 0.967 | Re 82% |
| 8 | 2.23 to 4.67 | 0.78 | 0.27 | 0.966 | Re 81% |
| 9 | 2.43 to 4.81 | 0.72 | 0.41 | 0.963 | Re 80% |
| 10 | 2.46 to 4.88 | 0.84 | 0.42 | 0.961 | Re 83% |
| 11 | 3.22 to 4.98 | 0.89 | 0.26 | 0.959 | Re 86% |
| 12 | 3.40 to 5.00 | 0.90 | 0.31 | 0.958 | Re 85% |
| 13 | 3.43 to 5.07 | 0.91 | 0.47 | 0.954 | Re 84% |
| 14 | 3.58 to 5.16 | 0.87 | 0.52 | 0.952 | Re 84% |
| 15 | 3.63 to 5.31 | 0.93 | 0.51 | 0.949 | Re 83% |
| 16 | 4.29 to 5.37 | 0.97 | 0.42 | 0.946 | Re 84% |
| 17 | 4.97 to 5.53 | 1.16 | 0.27 | 0.942 | Re 86% |
| 18 | 5.08 to 5.58 | 1.15 | 0.30 | 0.940 | Re 86% |
| 19 | 5.32 to 5.85 | 0.81 | 0.41 | 0.936 | Re 87% |
| 20 | 5.34 to 5.87 | 0.84 | 0.41 | 0.936 | Re 88% |
| 21 | 5.56 to 5.95 | 0.84 | 0.28 | 0.933 | Re 89% |
| 22 | 5.61 to 5.99 | 0.85 | 0.26 | 0.932 | Re 89% |
| 23 | 5.70 to 6.27 | 0.95 | 0.32 | 0.928 | Re 89% |
| 24 | 5.75 to 6.28 | 0.97 | 0.33 | 0.928 | Re 89% |
| 25 | 5.89 to 6.92 | 1.21 | 0.25 | 0.919 | Re 84% |
| 26 | 5.93 to 6.93 | 1.24 | 0.25 | 0.919 | Re 85% |
| 27 | 6.02 to 6.96 | 1.22 | 0.25 | 0.915 | Re 85% |
| 28 | 6.10 to 6.97 | 1.27 | 0.26 | 0.914 | Re 85% |
| 29 | 6.18 to 7.14 | 1.34 | 0.16 | 0.912 | Re 85% |
| 30 | 6.23 to 7.14 | 1.38 | 0.14 | 0.911 | Re 86% |
| 31 | 6.31 to 7.15 | 1.50 | 0.14 | 0.909 | Re 86% |
| 32 | 6.43 to 7.15 | 1.51 | 0.14 | 0.907 | Re 86% |
| 33 | 6.67 to 7.48 | 1.48 | 0.15 | 0.903 | Re 87% |
| 34 | 6.73 to 7.49 | 1.48 | 0.16 | 0.901 | Re 88% |
| 35 | 7.02 to 7.49 | 1.49 | 0.11 | 0.895 | Re 87% |
| 36 | 7.17 to 7.62 | 1.54 | 0.14 | 0.893 | Re 90% |
| 37 | 8.10 to 9.03 | −0.07 | 0.31 | 0.860 | O 82% |
| 38 | 8.10 to 9.04 | −0.08 | 0.29 | 0.860 | O 82% |
| 39 | 8.17 to 9.07 | 0.42 | 0.48 | 0.854 | O 65% |
| 40 | 8.17 to 9.09 | 0.45 | 0.46 | 0.853 | O 62% |
| 41 | 8.45 to 9.21 | 0.68 | 0.32 | 0.848 | O 58% |
| 42 | 8.47 to 9.31 | 0.69 | 0.39 | 0.845 | O 57% |
| 43 | 8.62 to 9.52 | 0.48 | 0.36 | 0.843 | O 66% |
| 44 | 8.63 to 9.54 | 0.61 | 0.38 | 0.841 | O 60% |
| 45 | 9.20 to 9.79 | 0.87 | 0.43 | 0.828 | O 62% |
| 46 | 9.20 to 9.81 | 1.04 | 0.45 | 0.826 | O 58% |
| 47 | 9.37 to 10.01 | 0.54 | 0.21 | 0.821 | O 68% |
| 48 | 9.38 to 10.03 | 0.59 | 0.20 | 0.820 | O 67% |
| 49 | 9.78 to 10.13 | 0.49 | 0.21 | 0.812 | O 74% |
| 50 | 9.81 to 10.15 | 0.50 | 0.25 | 0.811 | O 72% |
| 51 | 9.95 to 10.37 | 0.49 | 0.11 | 0.807 | O 73% |
| 52 | 9.96 to 10.39 | 0.51 | 0.16 | 0.806 | O 73% |
| 53 | 10.25 to 10.87 | 0.75 | 0.36 | 0.796 | O 70% |
| 54 | 10.26 to 10.95 | 0.65 | 0.30 | 0.795 | O 73% |
| 55 | 10.43 to 10.95 | 0.56 | 0.19 | 0.790 | O 83% |
| 56 | 10.45 to 10.98 | 0.59 | 0.16 | 0.790 | O 81% |
| 57 | 10.62 to 10.98 | 0.64 | 0.14 | 0.786 | O 82% |
| 58 | 10.65 to 11.19 | 0.64 | 0.21 | 0.785 | O 81% |
| 59 | 10.70 to 11.28 | 0.75 | 0.16 | 0.777 | O 77% |
| 60 | 10.72 to 11.31 | 0.68 | 0.15 | 0.776 | O 80% |
| 61 | 10.80 to 11.35 | 0.64 | 0.16 | 0.773 | O 81% |
| 62 | 10.83 to 11.36 | 0.62 | 0.14 | 0.772 | O 82% |
| 63 | 11.19 to 11.60 | 0.85 | 0.21 | 0.765 | O 72% |
| 64 | 11.23 to 11.62 | 0.86 | 0.17 | 0.764 | O 71% |
| 65 | 11.44 to 11.95 | 1.06 | 0.16 | 0.752 | O 70% |
| 66 | 11.44 to 12.08 | 1.07 | 0.16 | 0.751 | O 68% |
| 67 | 11.79 to 12.29 | 1.01 | 0.12 | 0.741 | O 77% |
| 68 | 11.80 to 12.32 | 1.01 | 0.11 | 0.739 | O 77% |
| 69 | 12.31 to 13.20 | 0.82 | 0.12 | 0.722 | O 87% |
| 70 | 12.48 to 13.23 | 0.97 | 0.19 | 0.718 | O 78% |
| 71 | 12.54 to 13.45 | 1.05 | 0.17 | 0.712 | O 76% |
| 72 | 12.64 to 13.47 | 0.90 | 0.07 | 0.709 | O 86% |
| 73 | 13.04 to 13.93 | 0.90 | 0.03 | 0.695 | O 90% |
| 74 | 13.29 to 13.96 | 0.89 | 0.01 | 0.690 | O 90% |
| 75 | 13.70 to 14.16 | 0.97 | 0.16 | 0.672 | O 80% |
| 76 | 13.84 to 14.23 | 0.98 | 0.17 | 0.669 | O 79% |
| 77 | 14.14 to 14.44 | 1.09 | 0.24 | 0.657 | O 70% |
| 78 | 14.15 to 14.47 | 1.06 | 0.24 | 0.656 | O 71% |
| 79 | 14.16 to 14.69 | 1.30 | 0.07 | 0.651 | O 59% |
| 80 | 14.17 to 14.71 | 1.28 | 0.09 | 0.650 | O 60% |
| 81 | 14.17 to 14.78 | 1.36 | 0.04 | 0.646 | O 48% |
| 82 | 14.18 to 14.80 | 1.34 | 0.04 | 0.645 | O 52% |
| 83 | 14.69 to 15.14 | 1.36 | 0.08 | 0.640 | O 48% |
| 84 | 14.75 to 15.26 | 1.33 | 0.07 | 0.638 | O 48% |
| 85 | 14.84 to 15.27 | 1.29 | 0.04 | 0.633 | O 77% |
| 86 | 14.85 to 15.31 | 1.28 | 0.05 | 0.632 | O 80% |
| 87 | 14.88 to 15.36 | 1.31 | 0.04 | 0.630 | O 72% |
| 88 | 14.91 to 15.38 | 1.29 | 0.06 | 0.629 | O 69% |
| 89 | 15.04 to 15.42 | 1.29 | 0.04 | 0.626 | O 74% |
| 90 | 15.07 to 15.44 | 1.27 | 0.06 | 0.625 | O 67% |
| 91 | 15.11 to 15.52 | 1.25 | 0.07 | 0.621 | O 76% |
| 92 | 15.14 to 15.57 | 1.24 | 0.07 | 0.620 | O 77% |
| 93 | 15.23 to 15.70 | 1.24 | 0.06 | 0.617 | O 74% |
| 94 | 15.23 to 15.72 | 1.26 | 0.05 | 0.616 | O 76% |
| 95 | 15.34 to 15.76 | 1.26 | 0.09 | 0.615 | O 83% |
| 96 | 15.38 to 15.77 | 1.25 | 0.08 | 0.614 | O 83% |
| 97 | 15.39 to 15.84 | 1.24 | 0.09 | 0.613 | O 86% |
| 98 | 15.42 to 15.87 | 1.25 | 0.05 | 0.611 | O 86% |
| 99 | 15.46 to 15.90 | 1.24 | 0.05 | 0.609 | O 87% |
| 100 | 15.47 to 15.96 | 1.24 | 0.04 | 0.608 | O 84% |
| 101 | 15.52 to 16.45 | 1.21 | 0.07 | 0.603 | O 78% |
| 102 | 15.53 to 16.47 | 1.19 | 0.07 | 0.601 | O 72% |
| 103 | 16.47 to 16.86 | 1.16 | 0.01 | 0.568 | O 92% |
| 104 | 16.48 to 16.86 | 1.15 | 0.01 | 0.568 | O 92% |
| 105 | 16.53 to 17.05 | 1.15 | 0.02 | 0.562 | O 94% |
| 106 | 16.56 to 17.05 | 1.14 | 0.03 | 0.561 | O 93% |
| 107 | 17.03 to 17.38 | 1.33 | 0.01 | 0.554 | O 96% |
| 108 | 17.03 to 17.38 | 1.32 | 0.01 | 0.553 | O 96% |
| 109 | 17.20 to 17.45 | 1.31 | 0.01 | 0.546 | O 97% |
| 110 | 17.20 to 17.46 | 1.30 | 0.01 | 0.546 | O 97% |
| 111 | 17.90 to 18.01 | 1.35 | 0.04 | 0.524 | O 72% |
| 112 | 17.93 to 18.03 | 1.34 | 0.04 | 0.524 | O 72% |
| 113 | 18.00 to 18.24 | 1.34 | 0.05 | 0.519 | O 72% |
| 114 | 18.03 to 18.29 | 1.31 | 0.04 | 0.518 | O 72% |
| 115 | 18.08 to 18.38 | 1.38 | 0.09 | 0.514 | O 70% |
| 116 | 18.09 to 18.40 | 1.38 | 0.07 | 0.513 | O 70% |
| 117 | 18.15 to 18.63 | 1.31 | 0.04 | 0.508 | O 76% |
| 118 | 18.19 to 18.68 | 1.24 | 0.03 | 0.505 | O 79% |
| 119 | 18.60 to 18.81 | 1.21 | 0.03 | 0.498 | O 96% |
| 120 | 18.61 to 18.82 | 1.20 | 0.03 | 0.497 | O 95% |
| 121 | 18.69 to 18.86 | 1.22 | 0.05 | 0.494 | O 93% |
| 122 | 18.72 to 18.88 | 1.20 | 0.03 | 0.494 | O 93% |
| 123 | 18.87 to 19.07 | 1.23 | 0.03 | 0.491 | O 95% |
| 124 | 18.89 to 19.07 | 1.21 | 0.02 | 0.489 | O 94% |
| 125 | 18.90 to 19.10 | 1.19 | 0.02 | 0.488 | O 97% |
| 126 | 18.90 to 19.10 | 1.19 | 0.02 | 0.487 | O 95% |
| 127 | 19.81 to 20.04 | 2.04 | 0.02 | 0.455 | O 96% |
| 128 | 19.82 to 20.06 | 2.02 | 0.02 | 0.455 | O 96% |
| 129 | 19.83 to 20.09 | 2.00 | 0.01 | 0.453 | O 95% |
| 130 | 19.84 to 20.21 | 1.92 | 0.04 | 0.449 | O 93% |
| 131 | 20.78 to 21.42 | 1.96 | 0.03 | 0.422 | O 96% |
| 132 | 20.96 to 21.43 | 1.98 | 0.06 | 0.419 | O 96% |
| 133 | 21.14 to 21.45 | 2.04 | 0.05 | 0.413 | O 95% |
| 134 | 21.22 to 21.55 | 2.06 | 0.04 | 0.410 | O 95% |
| 135 | 21.38 to 21.69 | 2.04 | 0.03 | 0.406 | O 95% |
| 136 | 21.50 to 21.76 | 2.04 | 0.04 | 0.402 | O 96% |
| 137 | 21.77 to 21.94 | 2.00 | 0.04 | 0.393 | O 96% |
| 138 | 21.85 to 22.12 | 2.01 | 0.07 | 0.389 | O 96% |
| 139 | 21.96 to 22.38 | 1.94 | 0.05 | 0.384 | O 97% |
| 140 | 22.13 to 22.52 | 1.94 | 0.04 | 0.379 | O 97% |
| 141 | 22.14 to 22.76 | 1.92 | 0.03 | 0.373 | O 98% |
| 142 | 22.23 to 22.93 | 1.92 | 0.03 | 0.369 | O 97% |
| 143 | 22.29 to 23.37 | 1.88 | 0.04 | 0.361 | O 98% |
| 144 | 22.40 to 23.53 | 1.90 | 0.04 | 0.358 | O 98% |
| 145 | 23.85 to 24.33 | 1.90 | 0.01 | 0.328 | O 94% |
| 146 | 24.07 to 24.36 | 1.89 | 0.01 | 0.327 | O 94% |
| 147 | 24.35 to 24.62 | 1.93 | 0.02 | 0.319 | O 96% |
| 148 | 24.37 to 24.64 | 1.92 | 0.02 | 0.318 | O 96% |
| 149 | 24.48 to 24.72 | 1.90 | 0.03 | 0.314 | O 95% |
| 150 | 24.51 to 24.74 | 1.90 | 0.03 | 0.313 | O 95% |
| 151 | 24.63 to 25.11 | 1.91 | 0.03 | 0.309 | O 95% |
| 152 | 24.65 to 25.13 | 1.90 | 0.04 | 0.306 | O 94% |
| 153 | 24.82 to 25.21 | 1.92 | 0.01 | 0.303 | O 95% |
| 154 | 24.86 to 25.30 | 1.92 | 0.01 | 0.302 | O 94% |
| 155 | 25.11 to 25.46 | 1.91 | 0.02 | 0.297 | O 96% |
| 156 | 25.12 to 25.59 | 1.91 | 0.02 | 0.295 | O 96% |
| 157 | 25.39 to 26.69 | 1.88 | 0.02 | 0.289 | O 94% |
| 158 | 25.45 to 26.73 | 1.88 | 0.03 | 0.288 | O 94% |
| 159 | 27.68 to 27.99 | 1.51 | 0.00 | 0.238 | O 98% |
| 160 | 27.68 to 28.00 | 1.51 | 0.00 | 0.238 | O 98% |
| 161 | 27.80 to 28.15 | 1.50 | 0.00 | 0.235 | O 98% |
| 162 | 27.80 to 28.16 | 1.50 | 0.00 | 0.235 | O 98% |

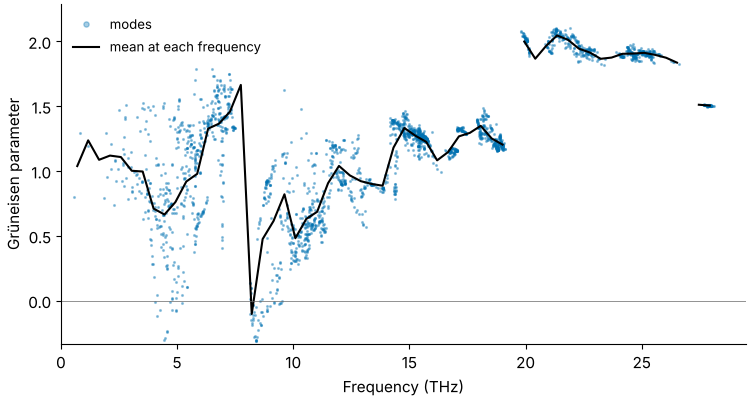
The volume Grüneisen parameters of 2,500 modes of S8 picked at random from the mesh, of which 2 lie outside the plot. A positive one softens as the crystal swells. Modes with a negative one hold 2.9% of the heat capacity at 300 K.

#### Expansion to first order

Warming at a fixed cell builds up a thermal pressure, positive in compression, whose slope with temperature is Σ c·γᵢ/V over the modes, where c is a mode's heat capacity. Letting the cell yield turns that into α = S·Σ c·γ/V. At 300 K, Cv = 1.9709 k per atom and V = 9.496 Å³ per atom, so Cv/V = 2.8657 MPa/K.

| Direction | γ, weighted by heat capacity | Thermal pressure's slope (MPa/K) | α (10⁻⁶/K) |
| --- | --- | --- | --- |
| xx | 1.148 | 3.289 | 4.03 |
| yy | 1.148 | 3.289 | 4.03 |
| zz | 0.981 | 2.811 | 1.93 |
| yz | 0.000 | 0.000 | 0.00 |
| xz | 0.000 | 0.000 | 0.00 |
| xy | 0.000 | 0.000 | 0.00 |

The first three add up to a volume coefficient of 10.0×10⁻⁶/K, and the shears are engineering strains. The tensor's principal values are 1.9, 4.0, 4.0×10⁻⁶/K. Zero-point motion alone swells the static cell by 0.65% in volume. The heat capacity at constant pressure adds T·V·α·C·α, which is 0.0066 k per atom at 300 K.

| T (K) | γ = αBV/Cv | α along a (10⁻⁶/K) | along b | along c | α volume | Volume over the static one (%) | Cp (J/(K mol of atoms)) |
| --- | --- | --- | --- | --- | --- | --- | --- |
| 30 | 0.995 | 0.08 | 0.08 | −0.02 | 0.14 | 0.645 | 0.254 |
| 40 | 0.948 | 0.19 | 0.19 | −0.04 | 0.33 | 0.645 | 0.625 |
| 50 | 0.937 | 0.34 | 0.34 | −0.08 | 0.59 | 0.646 | 1.141 |
| 75 | 0.932 | 0.80 | 0.80 | −0.18 | 1.42 | 0.648 | 2.748 |
| 100 | 0.932 | 1.26 | 1.26 | −0.18 | 2.34 | 0.653 | 4.532 |
| 125 | 0.944 | 1.69 | 1.69 | −0.04 | 3.34 | 0.660 | 6.372 |
| 150 | 0.967 | 2.10 | 2.10 | 0.18 | 4.39 | 0.670 | 8.192 |
| 200 | 1.019 | 2.87 | 2.87 | 0.78 | 6.51 | 0.697 | 11.533 |
| 250 | 1.064 | 3.51 | 3.51 | 1.39 | 8.41 | 0.735 | 14.286 |
| 300 | 1.098 | 4.03 | 4.03 | 1.93 | 9.98 | 0.781 | 16.442 |
| 350 | 1.122 | 4.43 | 4.43 | 2.37 | 11.22 | 0.834 | 18.102 |
| 400 | 1.140 | 4.73 | 4.73 | 2.72 | 12.19 | 0.892 | 19.381 |
| 450 | 1.154 | 4.97 | 4.97 | 3.00 | 12.95 | 0.955 | 20.374 |
| 500 | 1.164 | 5.16 | 5.16 | 3.22 | 13.55 | 1.022 | 21.155 |
| 600 | 1.177 | 5.43 | 5.43 | 3.55 | 14.40 | 1.162 | 22.282 |
| 700 | 1.186 | 5.60 | 5.60 | 3.76 | 14.97 | 1.309 | 23.039 |
| 800 | 1.192 | 5.73 | 5.73 | 3.91 | 15.36 | 1.461 | 23.574 |
| 900 | 1.196 | 5.81 | 5.81 | 4.02 | 15.64 | 1.616 | 23.970 |
| 1000 | 1.199 | 5.87 | 5.87 | 4.09 | 15.84 | 1.773 | 24.274 |

Under 30 K the mesh is too coarse for the few modes that count.

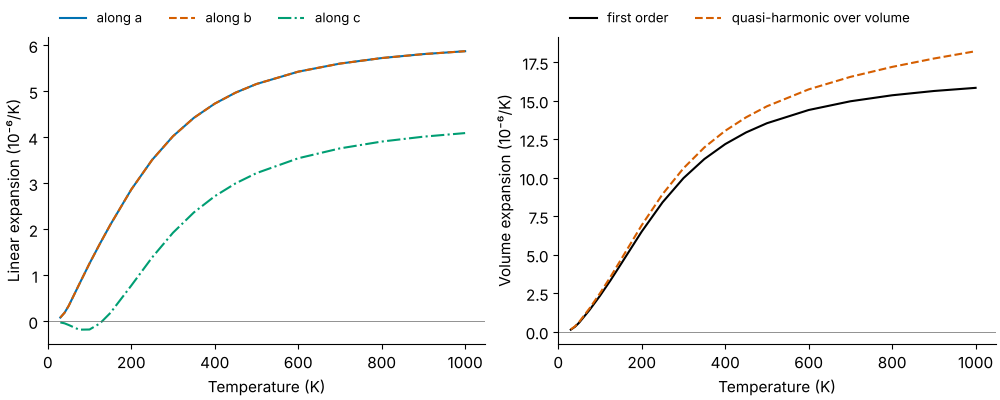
The coefficients of thermal expansion of S8, along the conventional cell's axes to first order (left) and of its volume (right). The quasi-harmonic curve ends where its least free energy leaves the volumes in the fit, or at 1,000 K.

#### The quasi-harmonic approximation over volume

At each of these volumes the cell's shape and the atoms were relaxed in the static potential, and the phonons were calculated again. Energies are in meV per atom, the static one being measured from the static minimum.

| Change (%) | Volume (Å³/atom) | Static energy | Static pressure (GPa) | Lowest mode (THz) | Mean (THz) | Phonons' free energy at 0 K | 300 K | 600 K | 900 K | In the fit |
| --- | --- | --- | --- | --- | --- | --- | --- | --- | --- | --- |
| −3.5 | 9.163 | 12.21 | 12.158 | 0.56 | 14.881 | 92.31 | 76.76 | 15.58 | −80.05 | yes |
| −2.0 | 9.306 | 3.88 | 6.663 | 0.55 | 14.580 | 90.45 | 74.56 | 12.38 | −84.47 | yes |
| −1.0 | 9.401 | 0.95 | 3.241 | 0.55 | 14.383 | 89.22 | 73.10 | 10.23 | −87.45 | yes |
| 0.0 | 9.496 | 0.00 | 0.000 | 0.54 | 14.187 | 88.01 | 71.64 | 8.06 | −90.45 | yes |
| 1.0 | 9.591 | 0.92 | −3.067 | 0.54 | 13.994 | 86.81 | 70.18 | 5.89 | −93.48 | yes |
| 2.0 | 9.686 | 3.60 | −5.969 | 0.54 | 13.803 | 85.63 | 68.73 | 3.70 | −96.54 | yes |
| 3.5 | 9.828 | 10.74 | −10.030 | 0.53 | 13.520 | 83.87 | 66.55 | 0.38 | −101.19 | yes |
| 5.0 | 9.970 | 21.34 | −13.758 | 0.52 | 13.242 | 82.15 | 64.37 | −2.97 | −105.90 | yes |
| 7.0 | 10.160 | 40.36 | −18.249 | 0.50 | 12.878 | 79.89 | 61.47 | −7.50 | −112.30 | yes |
| 9.5 | 10.398 | 71.13 | −23.152 | 0.47 | 12.432 | 77.12 | 57.79 | −13.34 | −120.59 | yes |

The static energy is fitted by a third-order Birch–Murnaghan curve, which gives the calculated pressures within 0.05 GPa, and the phonons' free energy by a parabola, which misses it at 300 K by at most 0.019 meV per atom. Their sum F is least at the equilibrium volume. There B = V·∂²F/∂V², α = (∂s/∂V)/B with s the entropy, and Cp = Cv + T·V·B·α².

| T (K) | Volume (Å³/atom) | B (GPa) | α volume (10⁻⁶/K) | The same to first order | Cp (J/(K mol of atoms)) |
| --- | --- | --- | --- | --- | --- |
| 0 | 9.5574 | 308.0 | 0.0 | 0.0 | 0.000 |
| 50 | 9.5574 | 308.0 | 0.6 | 0.6 | 1.157 |
| 75 | 9.5577 | 307.9 | 1.5 | 1.4 | 2.778 |
| 100 | 9.5581 | 307.7 | 2.5 | 2.3 | 4.576 |
| 125 | 9.5590 | 307.4 | 3.6 | 3.3 | 6.434 |
| 150 | 9.5599 | 307.1 | 4.7 | 4.4 | 8.271 |
| 200 | 9.5627 | 306.2 | 6.9 | 6.5 | 11.640 |
| 250 | 9.5664 | 305.1 | 8.9 | 8.4 | 14.406 |
| 300 | 9.5710 | 303.9 | 10.6 | 10.0 | 16.567 |
| 350 | 9.5766 | 302.5 | 12.0 | 11.2 | 18.227 |
| 400 | 9.5824 | 301.2 | 13.1 | 12.2 | 19.504 |
| 450 | 9.5889 | 299.7 | 13.9 | 12.9 | 20.494 |
| 500 | 9.5960 | 298.2 | 14.6 | 13.5 | 21.274 |
| 600 | 9.6105 | 295.1 | 15.7 | 14.4 | 22.399 |
| 700 | 9.6260 | 291.9 | 16.6 | 15.0 | 23.159 |
| 800 | 9.6423 | 288.7 | 17.2 | 15.4 | 23.701 |
| 900 | 9.6593 | 285.4 | 17.7 | 15.6 | 24.107 |
| 1000 | 9.6766 | 282.1 | 18.2 | 15.8 | 24.426 |

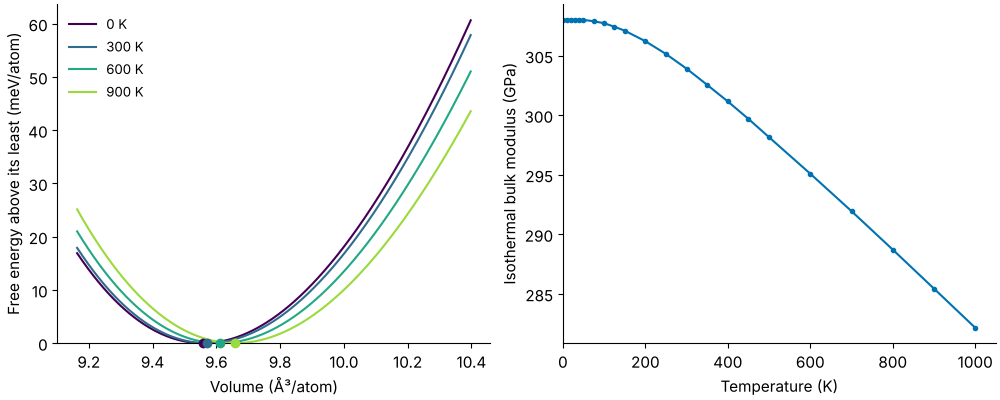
The fitted quasi-harmonic free energy of S8 against volume, each curve measured from its own lowest value, with a dot on each minimum that lies inside the range (left). The bulk modulus is the curvature at the minimum (right).

#### Error bars

The first-order calculation was repeated with a supercell of 1782 atoms, a mesh of 10×10×2 and strains of ±1.0%. Its lowest mode is 0.61 THz. At 300 K the two runs give the following.

| Run | α along a (10⁻⁶/K) | along b | along c | α volume | γ = αBV/Cv | Static B (GPa) | Cp (J/(K mol of atoms)) | Entropy (J/(K mol of atoms)) |
| --- | --- | --- | --- | --- | --- | --- | --- | --- |
| Main | 4.03 | 4.03 | 1.93 | 9.98 | 1.10 | 315.30 | 16.44 | 13.20 |
| Repeated | 4.02 | 4.02 | 1.92 | 9.97 | 1.10 | 315.36 | 16.44 | 13.20 |

The fit over volume was repeated without an outer volume.

| Fit | B (GPa) | α volume (10⁻⁶/K) |
| --- | --- | --- |
| All volumes | 303.91 | 10.62 |
| Without the smallest | 304.25 | 10.57 |
| Without the largest | 304.07 | 10.62 |

The potential was tested against r²SCAN+rVV10 in a cell of 54 atoms of S8, at rest and with every atom moved at random by about 0.06 Å along each axis, one way and then the opposite way. The part of the forces that changes sign is harmonic, and the part that keeps its sign is anharmonic.

| Part | DFT's rms force (eV/Å) | The potential's over DFT's, by least squares | Rms miss |
| --- | --- | --- | --- |
| Harmonic | 2.0353 | 1.01 | 3% |
| Anharmonic | 0.4205 | 0.98 | 5% |

Scaling each set of constants to match DFT gives a further row. The expansion goes as the cubic constants over the square of the harmonic ones, γ as their plain ratio, B as the harmonic ones, and the entropy as −1.5R times their logarithm.

| Value | Source | Arithmetic | Change |
| --- | --- | --- | --- |
| Volume expansion, first order (10⁻⁶/K) | supercell, mesh and strain | 9.97 − 9.98 | −0.01 |
| Volume expansion, first order (10⁻⁶/K) | the two theories | 10.62 − 9.98 | 0.64 |
| Volume expansion, first order (10⁻⁶/K) | the overall force ratio to DFT | 9.98 × (1.01²/0.98 − 1) | 0.41 |
| Volume expansion, quasi-harmonic over volume (10⁻⁶/K) | the two theories | 9.98 − 10.62 | −0.64 |
| Volume expansion, quasi-harmonic over volume (10⁻⁶/K) | the fit's range | 10.57 − 10.62 | −0.05 |
| Volume expansion, quasi-harmonic over volume (10⁻⁶/K) | the overall force ratio to DFT | 10.62 × (1.01²/0.98 − 1) | 0.43 |
| Grüneisen parameter, αBV/Cv | supercell, mesh and strain | 1.10 − 1.10 | 0.00 |
| Grüneisen parameter, αBV/Cv | the two theories | 0.64 × 0.1100, which is BV/Cv in 10⁶ K | 0.07 |
| Grüneisen parameter, αBV/Cv | the overall force ratio to DFT | 1.10 × (1.01/0.98 − 1) | 0.03 |
| Cp (J/(K mol of atoms)) | supercell, mesh and strain | 16.44 − 16.44 | 0.00 |
| Cp (J/(K mol of atoms)) | the expansion's bar | 2 × 0.76/9.98 × 0.05, which is Cp − Cv | 0.01 |
| Vibrational entropy (J/(K mol of atoms)) | supercell, mesh and strain | 13.20 − 13.20 | 0.00 |
| Vibrational entropy (J/(K mol of atoms)) | the overall force ratio to DFT | 1.5R × ln 1.01 | 0.12 |
| Static bulk modulus (GPa) | supercell, mesh and strain | 315.36 − 315.30 | 0.06 |
| Static bulk modulus (GPa) | the overall force ratio to DFT | 315.30 × (1/1.01 − 1) | −3.12 |
| Bulk modulus, quasi-harmonic over volume (GPa) | the fit's range | 304.25 − 303.91 | 0.34 |
| Bulk modulus, quasi-harmonic over volume (GPa) | the overall force ratio to DFT | 303.91 × (1/1.01 − 1) | −3.01 |

A value's bar is the root of the sum of the squares of its changes, and at least one in the last place that is printed.

### The polymorph's values

| At 300 K | Value | Error bar | The bar covers |
| --- | --- | --- | --- |
| Volume expansion, first order (10⁻⁶/K) | 10.0 | ±0.8 | supercell, mesh and strain; the two theories; the overall force ratio to DFT |
| Volume expansion, quasi-harmonic over volume (10⁻⁶/K) | 10.6 | ±0.8 | the two theories; the fit's range; the overall force ratio to DFT |
| Grüneisen parameter, αBV/Cv | 1.10 | ±0.08 | supercell, mesh and strain; the two theories; the overall force ratio to DFT |
| Cp (J/(K mol of atoms)) | 16.44 | ±0.01 | supercell, mesh and strain; the expansion's bar |
| Vibrational entropy (J/(K mol of atoms)) | 13.20 | ±0.12 | supercell, mesh and strain; the overall force ratio to DFT |
| Static bulk modulus (GPa) | 315.3 | ±3.1 | supercell, mesh and strain; the overall force ratio to DFT |
| Bulk modulus, quasi-harmonic over volume (GPa) | 303.9 | ±3.0 | the fit's range; the overall force ratio to DFT |
| Cp (J/(g K)) | 0.294 | ±0.001 | supercell, mesh and strain; the expansion's bar |
| Debye temperature of the hot limit, from the mean square frequency (K) | 971 | not calculated | nothing |

The linear expansion of S8 at 300 K, to first order and in 10⁻⁶/K, is:

| Run | Along a | Along b | Along c | Least principal value | Middle | Greatest |
| --- | --- | --- | --- | --- | --- | --- |
| Main | 4.0 | 4.0 | 1.9 | 1.9 | 4.0 | 4.0 |
| Repeated with other settings | 4.0 | 4.0 | 1.9 | 1.9 | 4.0 | 4.0 |

No bar covers anharmonicity beyond the quasi-harmonic level or the functional's error. The test against DFT enters only as overall ratios of the forces in a fixed cell, and strains nothing, so the potential's error can be far over these bars, most of all in the bulk modulus. No separate long-range electric term is added to the phonons, so the splitting of longitudinal from transverse optical modes is missing at Γ and rough near it. Values above room temperature assume that the phase survives.

